# Simulated properties of Na5SbO, polymorph S6

The nominal charges in Na5SbO are Na +1, Sb -3 and O -2. A structure search gave the polymorphs and their orderings their names. “The learned potential” is the interatomic potential of that search. These logs supplement a report on the compound, whose other calculations supply the inputs that aren't derived here.

S6, an ordered state, as relaxed in r²SCAN+rVV10 with no U, in fractional coordinates:
P21/m; a 5.931, b 6.254, c 8.490, α 90.0, β 109.6, γ 90.0
Na 2e 0.509 0.250 0.300
Na 4f 0.220 0.991 0.992
Na 4f 0.877 0.992 0.651
Sb 2e 0.628 0.750 0.300
O 2e 0.094 0.250 0.140
Na has 4 Sb/O at 2.29–3.74 Å.
By those neighbours, the Na polyhedra share corners, edges and faces with one another and form a three-dimensional network. All the bonds between cations and anions together form a three-dimensional network.

A calculation below may use another cell or other axes, or relax the structure again.

## Thermal expansion and heat capacity of polymorph S6

The phonons here are calculated in the learned interatomic potential that was used for the structure search.

A harmonic crystal doesn't expand. A real one does because its frequencies change with strain, so that straining it can lower the phonons' free energy at the cost of some elastic energy. Two routes are taken. The first expands to first order about the static structure, which gives every direction. The second finds the least of the free energy over several volumes, which also gives the bulk modulus against temperature, but it keeps the static shape of the cell at each volume. Neither includes the change of frequency that the phonons' own amplitudes bring.

### Polymorph S6

The structure (P2_1/m, 14 atoms) was taken from DFT and relaxed again in the learned potential, since phonons need a structure at rest in the forces that are used. Its volume went from 21.189 to 21.452 Å³ per atom, a change of 1.2%, and the furthest that an atom moved within the cell was 0.026 Å. The conventional cell is then a = 5.986, b = 6.237 and c = 8.560 Å, with α = 90.0°, β = 110.0° and γ = 90.0°.

The force constants come from moving each of the 14 atoms of the primitive cell by ±0.02 Å along three axes, in a supercell of 252 atoms whose shortest repeat is 18.3 Å. On a mesh of 12×12×8 wave vectors, which avoids Γ, the frequencies reach 11.67 THz and average 5.22 THz. The lowest is 0.25 THz, so none is imaginary.

The mesh's modes are spread as follows, per atom of the crystal. Each mode is divided among the elements by their shares of its kinetic energy.

| Frequency (THz) | All | O | Na | Sb |
| --- | --- | --- | --- | --- |
| 0.00 to 0.39 | 0.0007 | 0.0000 | 0.0003 | 0.0004 |
| 0.39 to 0.78 | 0.0055 | 0.0003 | 0.0025 | 0.0027 |
| 0.78 to 1.17 | 0.0298 | 0.0011 | 0.0175 | 0.0112 |
| 1.17 to 1.56 | 0.0723 | 0.0021 | 0.0404 | 0.0298 |
| 1.56 to 1.94 | 0.1395 | 0.0031 | 0.0678 | 0.0686 |
| 1.94 to 2.33 | 0.1855 | 0.0033 | 0.0888 | 0.0935 |
| 2.33 to 2.72 | 0.2062 | 0.0037 | 0.0895 | 0.1130 |
| 2.72 to 3.11 | 0.1410 | 0.0025 | 0.1009 | 0.0376 |
| 3.11 to 3.50 | 0.1770 | 0.0065 | 0.1409 | 0.0296 |
| 3.50 to 3.89 | 0.1554 | 0.0062 | 0.1313 | 0.0179 |
| 3.89 to 4.28 | 0.1331 | 0.0038 | 0.1217 | 0.0075 |
| 4.28 to 4.67 | 0.1972 | 0.0050 | 0.1844 | 0.0077 |
| 4.67 to 5.06 | 0.1425 | 0.0049 | 0.1343 | 0.0033 |
| 5.06 to 5.45 | 0.1188 | 0.0033 | 0.1144 | 0.0011 |
| 5.45 to 5.83 | 0.1571 | 0.0035 | 0.1525 | 0.0011 |
| 5.83 to 6.22 | 0.1034 | 0.0020 | 0.1008 | 0.0006 |
| 6.22 to 6.61 | 0.1752 | 0.0066 | 0.1678 | 0.0007 |
| 6.61 to 7.00 | 0.1750 | 0.0074 | 0.1669 | 0.0007 |
| 7.00 to 7.39 | 0.1135 | 0.0030 | 0.1102 | 0.0002 |
| 7.39 to 7.78 | 0.0580 | 0.0026 | 0.0550 | 0.0003 |
| 7.78 to 8.17 | 0.0801 | 0.0024 | 0.0775 | 0.0002 |
| 8.17 to 8.56 | 0.0195 | 0.0120 | 0.0074 | 0.0000 |
| 8.56 to 8.95 | 0.0791 | 0.0669 | 0.0121 | 0.0002 |
| 8.95 to 9.34 | 0.0270 | 0.0223 | 0.0047 | 0.0001 |
| 9.34 to 9.72 | 0.0175 | 0.0140 | 0.0034 | 0.0001 |
| 9.72 to 10.11 | 0.0973 | 0.0778 | 0.0195 | 0.0001 |
| 10.11 to 10.50 | 0.0456 | 0.0365 | 0.0091 | 0.0001 |
| 10.50 to 10.89 | 0.0898 | 0.0771 | 0.0125 | 0.0001 |
| 10.89 to 11.28 | 0.0423 | 0.0357 | 0.0065 | 0.0001 |
| 11.28 to 11.67 | 0.0151 | 0.0127 | 0.0024 | 0.0000 |

#### Heat capacity and entropy

With x = hν/kT, a mode adds k·x²eˣ/(eˣ − 1)² to the heat capacity, k[x/(eˣ − 1) − ln(1 − e⁻ˣ)] to the entropy, and hν/2 + kT ln(1 − e⁻ˣ) to the free energy. These are averaged over the mesh, and given per atom. The mean square frequency is 34.19 THz², which corresponds to a Debye temperature of (h/k)·√(5⟨ν²⟩/3) = 362 K.

| T (K) | Free energy (meV) | Energy (meV) | Entropy (k) | Cv (k) | Cv (J/(g K)) |
| --- | --- | --- | --- | --- | --- |
| 0 | 32.36 | 32.36 | 0.0000 | 0.0000 | 0.0000 |
| 30 | 32.25 | 32.65 | 0.1545 | 0.3853 | 0.0887 |
| 40 | 32.06 | 33.10 | 0.3005 | 0.6430 | 0.1481 |
| 50 | 31.73 | 33.76 | 0.4715 | 0.8972 | 0.2066 |
| 75 | 30.21 | 36.31 | 0.9443 | 1.4484 | 0.3336 |
| 100 | 27.66 | 39.90 | 1.4198 | 1.8543 | 0.4271 |
| 125 | 24.11 | 44.22 | 1.8661 | 2.1395 | 0.4928 |
| 150 | 19.65 | 49.05 | 2.2749 | 2.3393 | 0.5388 |
| 200 | 8.27 | 59.72 | 2.9852 | 2.5842 | 0.5952 |
| 250 | −5.91 | 71.17 | 3.5776 | 2.7182 | 0.6260 |
| 300 | −22.43 | 83.06 | 4.0809 | 2.7978 | 0.6444 |
| 350 | −40.98 | 95.24 | 4.5162 | 2.8484 | 0.6560 |
| 400 | −61.28 | 107.59 | 4.8989 | 2.8824 | 0.6638 |
| 450 | −83.13 | 120.06 | 5.2399 | 2.9062 | 0.6693 |
| 500 | −106.38 | 132.62 | 5.5470 | 2.9235 | 0.6733 |
| 600 | −156.56 | 157.92 | 6.0823 | 2.9464 | 0.6786 |
| 700 | −210.98 | 183.38 | 6.5376 | 2.9604 | 0.6818 |
| 800 | −269.06 | 208.93 | 6.9335 | 2.9696 | 0.6839 |
| 900 | −330.35 | 234.55 | 7.2837 | 2.9759 | 0.6854 |
| 1000 | −394.49 | 260.21 | 7.5975 | 2.9805 | 0.6864 |

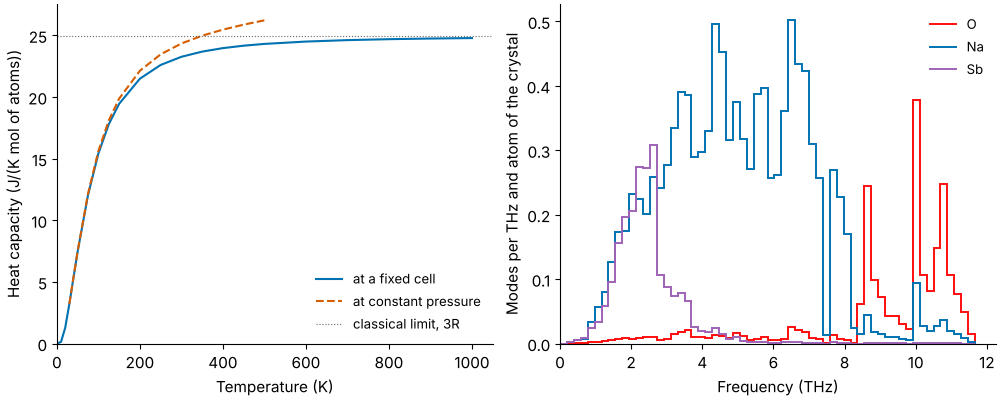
The lattice's heat capacity in S6 (left), and the density of the phonons from which it comes, divided among the elements by their shares of each mode's kinetic energy (right). The curve at constant pressure ends before the strain from warming passes 1.7% in the mean or 3% in one direction.

#### Stiffness

The cell was strained by ±0.6% in each of the six Voigt directions, with shears as engineering strains, and its atoms were relaxed each time. x, y and z are the Cartesian axes in which the conventional cell's unit vectors are a = (1.000, 0.000, 0.000), b = (0.000, 1.000, 0.000), c = (−0.342, 0.000, 0.940). Stresses are in GPa, and positive in tension.

| Strain | xx | yy | zz | yz | xz | xy | Energy (meV/atom) | Largest shift (Å) |
| --- | --- | --- | --- | --- | --- | --- | --- | --- |
| +xx | 0.212 | 0.094 | 0.077 | 0.000 | 0.001 | 0.000 | 0.086 | 0.015 |
| −xx | −0.224 | −0.098 | −0.079 | 0.000 | 0.000 | 0.000 | 0.090 | 0.013 |
| +yy | 0.093 | 0.388 | 0.075 | 0.000 | 0.010 | 0.000 | 0.157 | 0.003 |
| −yy | −0.096 | −0.401 | −0.078 | 0.000 | −0.009 | 0.000 | 0.161 | 0.003 |
| +zz | 0.076 | 0.074 | 0.340 | 0.000 | 0.040 | 0.000 | 0.137 | 0.012 |
| −zz | −0.080 | −0.078 | −0.355 | 0.000 | −0.043 | 0.000 | 0.141 | 0.011 |
| +yz | −0.001 | 0.000 | −0.001 | 0.122 | 0.000 | 0.021 | 0.049 | 0.004 |
| −yz | −0.001 | 0.000 | −0.001 | −0.122 | 0.000 | −0.020 | 0.049 | 0.004 |
| +xz | 0.001 | 0.010 | 0.040 | 0.000 | 0.099 | 0.000 | 0.040 | 0.009 |
| −xz | 0.000 | −0.010 | −0.042 | 0.000 | −0.098 | 0.000 | 0.040 | 0.010 |
| +xy | −0.002 | −0.001 | −0.001 | 0.020 | 0.000 | 0.119 | 0.048 | 0.009 |
| −xy | −0.002 | −0.001 | −0.001 | −0.020 | 0.000 | −0.119 | 0.048 | 0.009 |

Each column of the stiffness is the difference between two such stresses over 0.012. So C₁₁ = (0.212 − (−0.224))/0.012 = 36.3 GPa. Making the matrix symmetric and giving it the relaxed structure's symmetry changes no entry by more than 0.2 GPa.

| C (GPa) | xx | yy | zz | yz | xz | xy |
| --- | --- | --- | --- | --- | --- | --- |
| xx | 36.3 | 15.9 | 13.0 | 0.0 | 0.1 | 0.0 |
| yy | 15.9 | 65.8 | 12.7 | 0.0 | 1.6 | 0.0 |
| zz | 13.0 | 12.7 | 57.9 | 0.0 | 6.8 | 0.0 |
| yz | 0.0 | 0.0 | 0.0 | 20.3 | 0.0 | 3.4 |
| xz | 0.1 | 1.6 | 6.8 | 0.0 | 16.5 | 0.0 |
| xy | 0.0 | 0.0 | 0.0 | 3.4 | 0.0 | 19.9 |

Its least eigenvalue is 15.1 GPa, so it resists every strain. Its inverse is the compliance S, and one over the sum of S's upper left nine entries is the static bulk modulus under even pressure, 25.2 GPa.

#### Grüneisen parameters

The force constants were calculated again in each of the twelve strained cells. A mode with eigenvector e and angular frequency ω then has γᵢ = −⟨e|∂D/∂εᵢ|e⟩/(2ω²) = −∂ln ω/∂εᵢ, where D is the dynamical matrix, and its volume parameter is the mean of γ along x, y and z. The optical modes at Γ are these. Each tensor is given the relaxed structure's symmetry, since a supercell can have less. Modes within 0.005 THz share their mean. No separate long-range electric term is added to the phonons, so the splitting of longitudinal from transverse optical modes is missing at Γ and rough near it.

| Mode | THz | Mostly | γ xx | γ yy | γ zz | γ volume |
| --- | --- | --- | --- | --- | --- | --- |
| 4 | 1.44 | Na 61% | 5.32 | 2.59 | 3.35 | 3.75 |
| 5 | 1.61 | Na 97% | 9.78 | −2.61 | 3.71 | 3.63 |
| 6 | 1.82 | Na 88% | 7.99 | 0.28 | 2.85 | 3.71 |
| 7 | 2.33 | Sb 56% | 0.97 | 1.40 | 3.20 | 1.86 |
| 8 | 2.41 | Sb 80% | 1.90 | 1.98 | 0.44 | 1.44 |
| 9 | 2.47 | Na 59% | 1.87 | 1.69 | 2.46 | 2.01 |
| 10 | 2.65 | Na 79% | 2.73 | 0.40 | 3.65 | 2.26 |
| 11 | 2.67 | Na 83% | 0.77 | 2.10 | 5.05 | 2.64 |
| 12 | 2.82 | Sb 73% | 1.33 | 0.78 | 2.53 | 1.55 |
| 13 | 3.06 | Na 56% | 1.10 | 1.48 | 1.62 | 1.40 |
| 14 | 3.45 | Na 85% | 1.51 | 1.35 | 1.70 | 1.52 |
| 15 | 3.67 | Na 100% | 1.34 | 1.73 | 2.33 | 1.80 |
| 16 | 3.92 | Na 67% | 1.56 | 2.64 | 1.08 | 1.76 |
| 17 | 4.08 | Na 92% | 1.58 | 2.29 | 1.22 | 1.70 |
| 18 | 4.22 | Na 92% | 0.63 | 0.93 | 2.62 | 1.39 |
| 19 | 4.27 | Na 87% | 0.69 | 1.14 | 1.83 | 1.22 |
| 20 | 4.50 | Na 98% | 0.74 | 1.56 | 1.55 | 1.28 |
| 21 | 4.60 | Na 92% | 1.93 | 3.41 | 1.55 | 2.30 |
| 22 | 4.92 | Na 99% | 0.93 | 2.07 | 1.69 | 1.56 |
| 23 | 5.21 | Na 93% | 0.44 | 1.10 | 1.38 | 0.97 |
| 24 | 5.35 | Na 100% | 1.01 | 1.50 | 0.97 | 1.16 |
| 25 | 5.53 | Na 97% | 0.67 | 1.38 | 1.23 | 1.09 |
| 26 | 5.92 | Na 98% | 0.45 | 0.94 | 1.96 | 1.12 |
| 27 | 5.93 | Na 99% | 0.64 | 0.82 | 1.30 | 0.92 |
| 28 | 6.17 | Na 98% | 0.81 | 1.37 | 1.11 | 1.09 |
| 29 | 6.50 | Na 85% | 0.18 | 1.00 | 0.85 | 0.68 |
| 30 | 6.50 | Na 94% | 0.18 | 1.00 | 0.85 | 0.68 |
| 31 | 6.66 | Na 91% | 0.30 | 1.53 | 0.19 | 0.67 |
| 32 | 6.98 | Na 96% | 0.53 | 0.91 | 1.43 | 0.96 |
| 33 | 7.26 | Na 92% | 0.34 | 1.08 | 0.52 | 0.65 |
| 34 | 7.30 | Na 97% | 1.48 | 0.03 | 0.49 | 0.67 |
| 35 | 8.06 | Na 90% | 1.48 | 1.01 | 0.81 | 1.10 |
| 36 | 8.12 | Na 99% | 0.29 | 1.35 | 0.85 | 0.83 |
| 37 | 8.49 | O 76% | 0.78 | 1.82 | 1.29 | 1.30 |
| 38 | 8.94 | O 86% | 0.85 | 1.53 | 1.21 | 1.20 |
| 39 | 10.04 | O 82% | 0.93 | 1.91 | 1.58 | 1.47 |
| 40 | 10.30 | O 77% | 0.36 | 1.90 | 1.17 | 1.15 |
| 41 | 10.39 | O 79% | 0.24 | 1.76 | 1.26 | 1.09 |
| 42 | 10.65 | O 92% | 0.66 | 1.59 | 1.52 | 1.25 |

Over the whole mesh, with the branches numbered by frequency at each wave vector:

| Branch | Range (THz) | Mean γ | Its standard deviation | Heat capacity at 300 K (k) | Mostly |
| --- | --- | --- | --- | --- | --- |
| 1 | 0.25 to 1.84 | 3.19 | 2.19 | 0.996 | Na 55% |
| 2 | 0.28 to 1.92 | 2.48 | 0.98 | 0.995 | Na 50% |
| 3 | 0.45 to 2.07 | 2.02 | 0.58 | 0.993 | Sb 54% |
| 4 | 1.44 to 2.16 | 2.06 | 0.54 | 0.992 | Na 53% |
| 5 | 1.52 to 2.38 | 1.95 | 0.59 | 0.991 | Sb 49% |
| 6 | 1.84 to 2.44 | 1.90 | 0.64 | 0.989 | Na 52% |
| 7 | 2.00 to 2.72 | 1.58 | 0.29 | 0.988 | Sb 58% |
| 8 | 2.27 to 2.76 | 1.58 | 0.24 | 0.987 | Sb 58% |
| 9 | 2.45 to 3.23 | 1.77 | 0.31 | 0.984 | Na 54% |
| 10 | 2.59 to 3.27 | 1.78 | 0.29 | 0.983 | Na 67% |
| 11 | 2.70 to 3.37 | 1.93 | 0.29 | 0.981 | Na 77% |
| 12 | 2.80 to 3.45 | 1.90 | 0.24 | 0.979 | Na 78% |
| 13 | 3.06 to 3.67 | 1.73 | 0.23 | 0.976 | Na 78% |
| 14 | 3.26 to 3.75 | 1.71 | 0.17 | 0.974 | Na 82% |
| 15 | 3.40 to 4.04 | 1.67 | 0.16 | 0.972 | Na 83% |
| 16 | 3.64 to 4.19 | 1.47 | 0.16 | 0.969 | Na 89% |
| 17 | 3.76 to 4.35 | 1.45 | 0.18 | 0.965 | Na 92% |
| 18 | 4.13 to 4.49 | 1.55 | 0.28 | 0.962 | Na 93% |
| 19 | 4.25 to 4.71 | 1.51 | 0.22 | 0.959 | Na 93% |
| 20 | 4.36 to 4.79 | 1.45 | 0.22 | 0.957 | Na 94% |
| 21 | 4.49 to 5.00 | 1.33 | 0.22 | 0.954 | Na 95% |
| 22 | 4.71 to 5.14 | 1.24 | 0.17 | 0.950 | Na 93% |
| 23 | 4.85 to 5.36 | 1.18 | 0.15 | 0.946 | Na 96% |
| 24 | 5.02 to 5.54 | 1.22 | 0.15 | 0.942 | Na 96% |
| 25 | 5.44 to 5.78 | 1.22 | 0.11 | 0.936 | Na 97% |
| 26 | 5.59 to 5.90 | 1.11 | 0.10 | 0.933 | Na 97% |
| 27 | 5.74 to 6.24 | 1.07 | 0.10 | 0.928 | Na 97% |
| 28 | 6.02 to 6.33 | 1.08 | 0.12 | 0.922 | Na 98% |
| 29 | 6.26 to 6.61 | 0.93 | 0.15 | 0.916 | Na 96% |
| 30 | 6.31 to 6.67 | 0.89 | 0.16 | 0.914 | Na 95% |
| 31 | 6.52 to 6.88 | 0.86 | 0.10 | 0.909 | Na 95% |
| 32 | 6.60 to 7.01 | 0.84 | 0.09 | 0.906 | Na 96% |
| 33 | 6.87 to 7.29 | 0.74 | 0.05 | 0.900 | Na 96% |
| 34 | 6.93 to 7.38 | 0.76 | 0.05 | 0.897 | Na 97% |
| 35 | 7.56 to 8.10 | 0.89 | 0.06 | 0.881 | Na 95% |
| 36 | 7.59 to 8.23 | 0.86 | 0.03 | 0.876 | Na 97% |
| 37 | 8.47 to 8.79 | 1.28 | 0.03 | 0.856 | O 84% |
| 38 | 8.73 to 9.99 | 1.23 | 0.06 | 0.838 | O 82% |
| 39 | 9.89 to 10.15 | 1.32 | 0.08 | 0.811 | O 80% |
| 40 | 9.93 to 10.63 | 1.18 | 0.07 | 0.804 | O 80% |
| 41 | 10.41 to 11.53 | 1.12 | 0.05 | 0.784 | O 85% |
| 42 | 10.67 to 11.67 | 1.11 | 0.07 | 0.778 | O 86% |

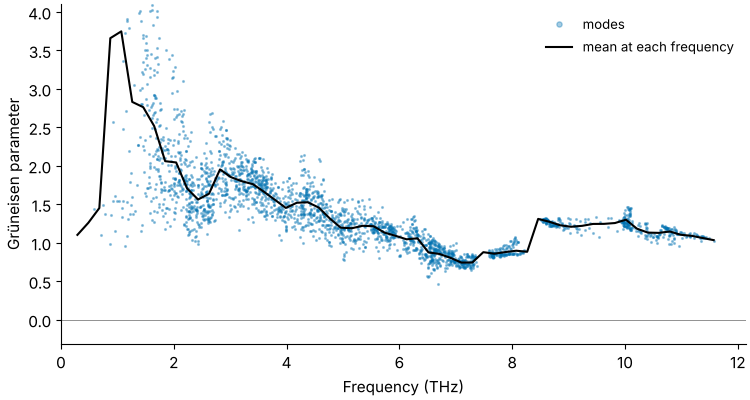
The volume Grüneisen parameters of 2,500 modes of S6 picked at random from the mesh, of which 14 lie outside the plot. A positive one softens as the crystal swells. Modes with a negative one hold 0.0% of the heat capacity at 300 K.

#### Expansion to first order

Warming at a fixed cell builds up a thermal pressure, positive in compression, whose slope with temperature is Σ c·γᵢ/V over the modes, where c is a mode's heat capacity. Letting the cell yield turns that into α = S·Σ c·γ/V. At 300 K, Cv = 2.7978 k per atom and V = 21.452 Å³ per atom, so Cv/V = 1.8007 MPa/K.

| Direction | γ, weighted by heat capacity | Thermal pressure's slope (MPa/K) | α (10⁻⁶/K) |
| --- | --- | --- | --- |
| xx | 1.532 | 2.758 | 57.73 |
| yy | 1.377 | 2.479 | 18.38 |
| zz | 1.447 | 2.605 | 28.40 |
| yz | 0.000 | 0.000 | 0.00 |
| xz | 0.095 | 0.171 | −3.61 |
| xy | 0.000 | 0.000 | 0.00 |

The first three add up to a volume coefficient of 104.5×10⁻⁶/K, and the shears are engineering strains. The tensor's principal values are 18.4, 28.3, 57.8×10⁻⁶/K. Zero-point motion alone swells the static cell by 1.12% in volume. The heat capacity at constant pressure adds T·V·α·C·α, which is 0.1297 k per atom at 300 K.

| T (K) | γ = αBV/Cv | α along a (10⁻⁶/K) | along b | along c | α volume | Volume over the static one (%) | Cp (J/(K mol of atoms)) |
| --- | --- | --- | --- | --- | --- | --- | --- |
| 30 | 2.472 | 23.22 | −1.50 | 6.48 | 24.36 | 1.147 | 3.211 |
| 40 | 2.204 | 30.90 | −0.30 | 10.35 | 36.25 | 1.177 | 5.368 |
| 50 | 2.026 | 36.48 | 1.39 | 13.73 | 46.49 | 1.219 | 7.500 |
| 75 | 1.771 | 45.10 | 5.79 | 19.98 | 65.60 | 1.360 | 12.154 |
| 100 | 1.645 | 49.78 | 9.34 | 24.03 | 78.04 | 1.541 | 15.623 |
| 125 | 1.577 | 52.54 | 11.96 | 26.75 | 86.31 | 1.747 | 18.100 |
| 150 | 1.536 | 54.27 | 13.86 | 28.63 | 91.93 | 1.970 | 19.871 |
| 200 | 1.493 | 56.20 | 16.24 | 30.95 | 98.70 | 2.449 | 22.129 |
| 250 | 1.472 | 57.17 | 17.58 | 32.23 | 102.35 | 2.952 | 23.463 |
| 300 | 1.460 | 57.73 | 18.38 | 32.99 | 104.51 | 3.470 | 24.341 |
| 350 | 1.453 | 58.07 | 18.89 | 33.48 | 105.88 | 3.996 | 24.973 |
| 400 | 1.448 | 58.29 | 19.24 | 33.81 | 106.79 | 4.528 | 25.465 |
| 450 | 1.445 | 58.45 | 19.48 | 34.04 | 107.43 | 5.064 | 25.870 |
| 500 | 1.443 | 58.56 | 19.66 | 34.21 | 107.90 | 5.602 | 26.220 |

Under 30 K the mesh is too coarse for the few modes that count. By 600 K the strain from warming has passed 1.7% in the mean or 3% in one direction, and a theory of first order gives no value.

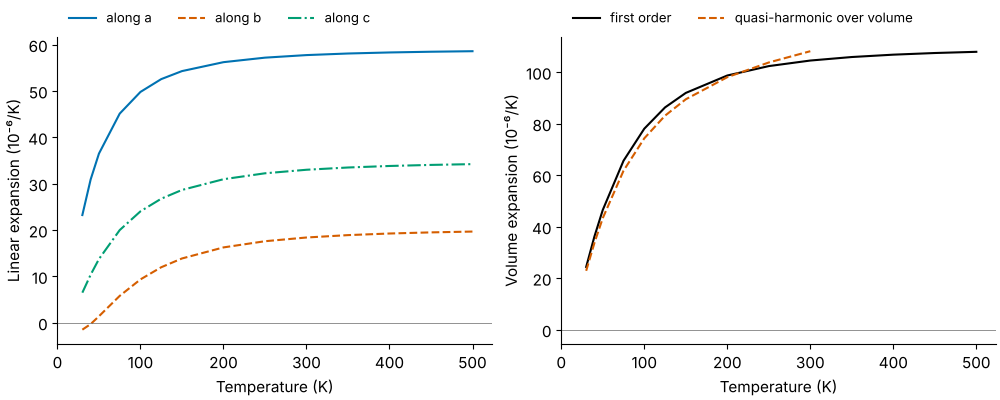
The coefficients of thermal expansion of S6, along the conventional cell's axes to first order (left) and of its volume (right). The first-order curves end before the strain from warming passes 1.7% in the mean or 3% in one direction. The quasi-harmonic curve ends where its least free energy leaves the volumes in the fit, or at 1,000 K.

#### The quasi-harmonic approximation over volume

At each of these volumes the cell's shape and the atoms were relaxed in the static potential, and the phonons were calculated again. Energies are in meV per atom, the static one being measured from the static minimum.

| Change (%) | Volume (Å³/atom) | Static energy | Static pressure (GPa) | Lowest mode (THz) | Mean (THz) | Phonons' free energy at 0 K | 300 K | 600 K | 900 K | In the fit |
| --- | --- | --- | --- | --- | --- | --- | --- | --- | --- | --- |
| −3.5 | 20.701 | 2.21 | 0.975 | 0.27 | 5.422 | 33.63 | −18.74 | −149.48 | −319.81 | yes |
| −2.0 | 21.023 | 0.70 | 0.534 | 0.26 | 5.332 | 33.08 | −20.33 | −152.52 | −324.34 | yes |
| −1.0 | 21.238 | 0.17 | 0.260 | 0.26 | 5.277 | 32.74 | −21.29 | −154.36 | −327.07 | yes |
| 0.0 | 21.452 | 0.00 | 0.000 | 0.25 | 5.216 | 32.36 | −22.44 | −156.56 | −330.35 | yes |
| 1.0 | 21.667 | 0.16 | −0.244 | 0.25 | 5.155 | 31.98 | −23.68 | −158.96 | −333.92 | yes |
| 2.0 | 21.881 | 0.65 | −0.472 | 0.24 | 5.099 | 31.63 | −24.73 | −160.99 | −336.95 | yes |
| 3.5 | 22.203 | 1.92 | −0.790 | 0.24 | 5.024 | 31.17 | −26.11 | −163.63 | −340.87 | yes |
| 5.0 | 22.525 | 3.80 | −1.082 | 0.66i | 4.935 | 30.62 | −27.86 | −166.85 | −345.52 | no |
| 7.0 | 22.954 | 7.17 | −1.432 | 0.68i | 4.843 | 30.05 | −29.46 | −169.86 | −349.94 | no |
| 9.5 | 23.490 | 12.64 | −1.821 | 0.84i | 4.722 | 29.31 | −31.69 | −173.92 | −355.79 | no |

Modes that are imaginary or under 0.1 THz are left out of the sums, and take their entropy with them. So the fit uses the longest run of volumes round the static one in which a real lowest mode keeps a third of its frequency, the share that is left out changes by under 0.05%, the cell relaxed, and the results lie on smooth curves.

The static energy is fitted by a third-order Birch–Murnaghan curve, which gives the calculated pressures within 0.01 GPa, and the phonons' free energy by a parabola, which misses it at 300 K by at most 0.129 meV per atom. Their sum F is least at the equilibrium volume. There B = V·∂²F/∂V², α = (∂s/∂V)/B with s the entropy, and Cp = Cv + T·V·B·α².

| T (K) | Volume (Å³/atom) | B (GPa) | α volume (10⁻⁶/K) | The same to first order | Cp (J/(K mol of atoms)) |
| --- | --- | --- | --- | --- | --- |
| 0 | 21.6817 | 24.3 | 0.0 | 0.0 | 0.000 |
| 50 | 21.7012 | 24.2 | 43.3 | 46.5 | 7.655 |
| 75 | 21.7301 | 24.0 | 61.7 | 65.6 | 12.313 |
| 100 | 21.7673 | 23.8 | 74.3 | 78.0 | 15.769 |
| 125 | 21.8104 | 23.5 | 83.1 | 86.3 | 18.228 |
| 150 | 21.8574 | 23.3 | 89.5 | 91.9 | 19.979 |
| 200 | 21.9606 | 22.8 | 98.0 | 98.7 | 22.204 |
| 250 | 22.0717 | 22.3 | 103.8 | 102.4 | 23.516 |
| 300 | 22.1892 | 21.7 | 108.1 | 104.5 | 24.385 |

By 350 K the least free energy has left the volumes in the fit, and no value is given.

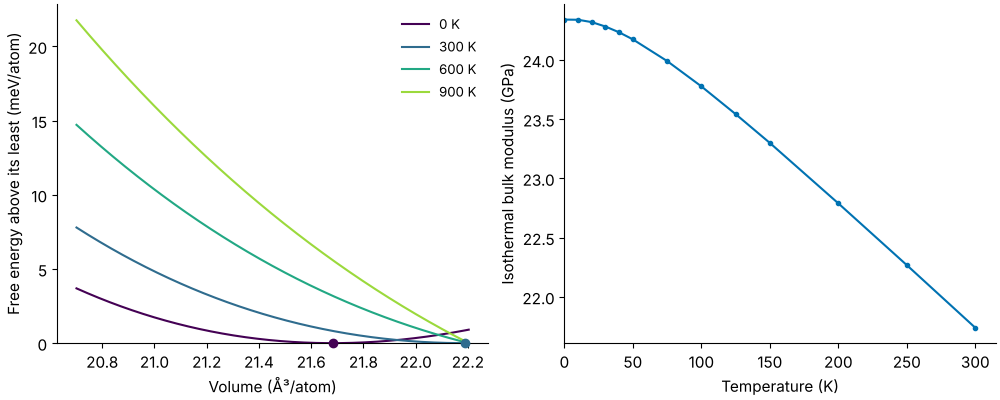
The fitted quasi-harmonic free energy of S6 against volume, each curve measured from its own lowest value, with a dot on each minimum that lies inside the range (left). The bulk modulus is the curvature at the minimum (right).

#### Error bars

The first-order calculation was repeated with a supercell of 126 atoms, a mesh of 10×8×6 and strains of ±1.0%. Its lowest mode is 0.28 THz. At 300 K the two runs give the following.

| Run | α along a (10⁻⁶/K) | along b | along c | α volume | γ = αBV/Cv | Static B (GPa) | Cp (J/(K mol of atoms)) | Entropy (J/(K mol of atoms)) |
| --- | --- | --- | --- | --- | --- | --- | --- | --- |
| Main | 57.73 | 18.38 | 32.99 | 104.51 | 1.46 | 25.16 | 24.34 | 33.93 |
| Repeated | 50.02 | 20.22 | 33.98 | 98.94 | 1.38 | 25.14 | 24.22 | 33.96 |

The fit over volume was repeated without an outer volume.

| Fit | B (GPa) | α volume (10⁻⁶/K) |
| --- | --- | --- |
| All volumes | 21.74 | 108.13 |
| Without the smallest | 23.84 | 93.15 |

| Value | Source | Arithmetic | Change |
| --- | --- | --- | --- |
| Volume expansion, first order (10⁻⁶/K) | supercell, mesh and strain | 98.94 − 104.51 | −5.57 |
| Volume expansion, first order (10⁻⁶/K) | the two theories | 108.13 − 104.51 | 3.62 |
| Volume expansion, quasi-harmonic over volume (10⁻⁶/K) | the two theories | 104.51 − 108.13 | −3.62 |
| Volume expansion, quasi-harmonic over volume (10⁻⁶/K) | the fit's range | 93.15 − 108.13 | −14.98 |
| Grüneisen parameter, αBV/Cv | supercell, mesh and strain | 1.38 − 1.46 | −0.08 |
| Grüneisen parameter, αBV/Cv | the two theories | 3.62 × 0.0140, which is BV/Cv in 10⁶ K | 0.05 |
| Cp (J/(K mol of atoms)) | supercell, mesh and strain | 24.22 − 24.34 | −0.12 |
| Cp (J/(K mol of atoms)) | the expansion's bar | 2 × 6.64/104.51 × 1.08, which is Cp − Cv | 0.14 |
| Vibrational entropy (J/(K mol of atoms)) | supercell, mesh and strain | 33.96 − 33.93 | 0.03 |
| Static bulk modulus (GPa) | supercell, mesh and strain | 25.14 − 25.16 | −0.02 |
| Bulk modulus, quasi-harmonic over volume (GPa) | the fit's range | 23.84 − 21.74 | 2.10 |

A value's bar is the root of the sum of the squares of its changes, and at least one in the last place that is printed.

### The polymorph's values

| At 300 K | Value | Error bar | The bar covers |
| --- | --- | --- | --- |
| Volume expansion, first order (10⁻⁶/K) | 104.5 | ±6.6 | supercell, mesh and strain; the two theories |
| Volume expansion, quasi-harmonic over volume (10⁻⁶/K) | 108.1 | ±15.4 | the two theories; the fit's range |
| Grüneisen parameter, αBV/Cv | 1.46 | ±0.09 | supercell, mesh and strain; the two theories |
| Cp (J/(K mol of atoms)) | 24.34 | ±0.18 | supercell, mesh and strain; the expansion's bar |
| Vibrational entropy (J/(K mol of atoms)) | 33.93 | ±0.03 | supercell, mesh and strain |
| Static bulk modulus (GPa) | 25.2 | ±0.1 | supercell, mesh and strain |
| Bulk modulus, quasi-harmonic over volume (GPa) | 21.7 | ±2.1 | the fit's range |
| Cp (J/(g K)) | 0.674 | ±0.005 | supercell, mesh and strain; the expansion's bar |
| Debye temperature of the hot limit, from the mean square frequency (K) | 362 | not calculated | nothing |

The linear expansion of S6 at 300 K, to first order and in 10⁻⁶/K, is:

| Run | Along a | Along b | Along c | Least principal value | Middle | Greatest |
| --- | --- | --- | --- | --- | --- | --- |
| Main | 57.7 | 18.4 | 33.0 | 18.4 | 28.3 | 57.8 |
| Repeated with other settings | 50.0 | 20.2 | 34.0 | 20.2 | 27.9 | 50.9 |

As a test, six supercells were drawn from the harmonic phonons' own distribution of displacements, with zero-point motion. This is the rms force that the harmonic constants miss in them, as a share of the whole, at the first of 100, 300 and 600 K where it passes 40%. A large share need not shift an element's mean frequency much.

| T (K) | All atoms of S6 | O | Na | Sb |
| --- | --- | --- | --- | --- |
| 600 | 53% | 58% | 51% | 49% |

No bar covers anharmonicity beyond the quasi-harmonic level or the functional's error. In S6 53% of the rms force at 600 K isn't harmonic, so its values at that temperature and above are rough. No separate long-range electric term is added to the phonons, so the splitting of longitudinal from transverse optical modes is missing at Γ and rough near it. Values above room temperature assume that the phase survives.

The route over volume fits a parabola to the phonons' free energy and entropy. On the same volumes, other polynomials give:

| T (K) | Fit | Volume expansion (10⁻⁶/K) | Bulk modulus (GPa) |
| --- | --- | --- | --- |
| 300 | Parabola, as above | 108.1 | 21.7 |
| 300 | Cubic | 60.7 | 33.4 |
| 300 | Quartic | 39.7 | 49.1 |

So these quasi-harmonic values hang on the fit's order, which no bar covers. The higher orders also follow the noise more, so they don't replace the parabola's.

## Thermal conductivity of the lattice of polymorph S6

The phonons here are calculated in the learned interatomic potential that was used for the structure search.

Phonons carry heat in two ways. Each mode travels as a particle until it is scattered, which gives κ = Σ c·v·v·τ/V from its heat capacity c, group velocity v and lifetime τ. Where branches lie closer together than their widths, heat also passes between them like a wave. That second part, the coherence, comes from the terms of the Green–Kubo formula that join two different branches at one wave vector, each weighted by a Lorentzian of their difference in frequency with the sum of their widths. It is negligible in simple crystals, but its share grows with temperature, and it can dominate in large or soft cells. Both need the modes' widths, and so the cubic part of the energy.

### Polymorph S6

The structure (14 atoms in the primitive cell) is at rest in the potential, and its harmonic constants come from a supercell of 252 atoms.

#### How anharmonic it is

Six supercells were drawn at each temperature from the harmonic phonons' own distribution of displacements, with zero-point motion and without modes under 0.3 THz. The measure is the rms of the force that the harmonic constants miss, over the rms of the whole force. Perturbation theory is taken here to be rough where that passes 0.4.

| T (K) | All atoms | O | Na | Sb |
| --- | --- | --- | --- | --- |
| 100 | 0.237 | 0.248 | 0.235 | 0.211 |
| 300 | 0.321 | 0.333 | 0.311 | 0.337 |
| 600 | 0.526 | 0.576 | 0.509 | 0.490 |

#### Third-order force constants

Each atom of the primitive cell was moved by ±0.03 Å along each axis, together with each atom within 6.29 Å of it, in a supercell of 98 atoms. That took 25,704 supercells. From the force F on a third atom, Φ = −[F(+,+) − F(+,−) − F(−,+) + F(−,−)]/(4h²), where h is the step. The constants were kept for the 20,990 ordered sets of three atoms, the first in the primitive cell, that all lie within that range of one another. They should not depend on the order of the three, and averaging over the orders changed them by 3.84%. They should also sum to zero over any one atom, since moving the whole crystal costs nothing. The cut-off breaks that rule slightly, and restoring it changed them by 1.41%.

#### Widths

A mode decays into two others, or merges with one, at a rate given by the golden rule, and its width is that rate over 2π. The sum runs over a mesh of 567 wave vectors, of which 160 are distinct, with tetrahedra for the conservation of energy. Natural isotopes add a width that doesn't depend on temperature. Widths here are full widths in THz, and a lifetime is τ = 1/(2π × width). These are the optical modes at Γ. The rule fails for a mode that is wider than its frequency, and overstates the isotopes' width in a flat branch. No separate long-range electric term is added to the phonons, so the splitting of longitudinal from transverse optical modes is missing at Γ and rough near it.

| Mode | THz | Width at 100 K | 300 K | 600 K | From isotopes | Lifetime at 300 K (ps) |
| --- | --- | --- | --- | --- | --- | --- |
| 4 | 1.44 | 0.0168 | 0.0619 | 0.1266 | 0.0000 | 2.57 |
| 5 | 1.61 | 0.0410 | 0.1490 | 0.3041 | 0.0000 | 1.07 |
| 6 | 1.82 | 0.0273 | 0.0993 | 0.2028 | 0.0000 | 1.60 |
| 7 | 2.33 | 0.0231 | 0.0938 | 0.1950 | 0.0002 | 1.69 |
| 8 | 2.41 | 0.0341 | 0.1179 | 0.2399 | 0.0003 | 1.35 |
| 9 | 2.47 | 0.0240 | 0.0876 | 0.1792 | 0.0001 | 1.81 |
| 10 | 2.65 | 0.0273 | 0.0992 | 0.2025 | 0.0001 | 1.60 |
| 11 | 2.67 | 0.0375 | 0.1528 | 0.3172 | 0.0001 | 1.04 |
| 12 | 2.82 | 0.0371 | 0.1263 | 0.2565 | 0.0002 | 1.26 |
| 13 | 3.06 | 0.0407 | 0.1326 | 0.2678 | 0.0001 | 1.20 |
| 14 | 3.45 | 0.1090 | 0.3869 | 0.7918 | 0.0000 | 0.411 |
| 15 | 3.67 | 0.0722 | 0.3528 | 0.7471 | 0.0000 | 0.451 |
| 16 | 3.92 | 0.0895 | 0.3003 | 0.6089 | 0.0000 | 0.530 |
| 17 | 4.08 | 0.1119 | 0.3809 | 0.7744 | 0.0000 | 0.418 |
| 18 | 4.22 | 0.1131 | 0.4931 | 1.0311 | 0.0000 | 0.323 |
| 19 | 4.27 | 0.0664 | 0.2276 | 0.4632 | 0.0000 | 0.699 |
| 20 | 4.50 | 0.0765 | 0.2439 | 0.4924 | 0.0000 | 0.652 |
| 21 | 4.60 | 0.0877 | 0.3311 | 0.6833 | 0.0000 | 0.481 |
| 22 | 4.92 | 0.0611 | 0.2516 | 0.5244 | 0.0000 | 0.633 |
| 23 | 5.21 | 0.0616 | 0.1873 | 0.3765 | 0.0000 | 0.850 |
| 24 | 5.35 | 0.1061 | 0.3314 | 0.6690 | 0.0000 | 0.480 |
| 25 | 5.53 | 0.0641 | 0.1985 | 0.4004 | 0.0000 | 0.802 |
| 26 | 5.92 | 0.0896 | 0.2980 | 0.6065 | 0.0000 | 0.534 |
| 27 | 5.93 | 0.0598 | 0.1979 | 0.4028 | 0.0000 | 0.804 |
| 28 | 6.17 | 0.1141 | 0.3463 | 0.6973 | 0.0000 | 0.460 |
| 29 | 6.50 | 0.0558 | 0.1846 | 0.3758 | 0.0000 | 0.862 |
| 30 | 6.50 | 0.0860 | 0.2347 | 0.4653 | 0.0000 | 0.678 |
| 31 | 6.66 | 0.0596 | 0.1652 | 0.3285 | 0.0000 | 0.963 |
| 32 | 6.98 | 0.0916 | 0.2433 | 0.4810 | 0.0000 | 0.654 |
| 33 | 7.26 | 0.0658 | 0.1794 | 0.3561 | 0.0000 | 0.887 |
| 34 | 7.30 | 0.1305 | 0.3368 | 0.6631 | 0.0000 | 0.473 |
| 35 | 8.06 | 0.1102 | 0.2927 | 0.5791 | 0.0000 | 0.544 |
| 36 | 8.12 | 0.1484 | 0.3757 | 0.7381 | 0.0000 | 0.424 |
| 37 | 8.49 | 0.2950 | 0.7978 | 1.5822 | 0.0025 | 0.199 |
| 38 | 8.94 | 0.2603 | 0.6414 | 1.2555 | 0.0021 | 0.247 |
| 39 | 10.04 | 0.2461 | 0.6046 | 1.1821 | 0.0075 | 0.260 |
| 40 | 10.30 | 0.2286 | 0.5114 | 0.9864 | 0.0021 | 0.310 |
| 41 | 10.39 | 0.2621 | 0.5782 | 1.1131 | 0.0015 | 0.275 |
| 42 | 10.65 | 0.1968 | 0.4540 | 0.8789 | 0.0038 | 0.348 |

Over the whole mesh at 300 K, with the branches numbered by frequency and the means weighted by heat capacity:

| Branch | Mean THz | Heat capacity (kJ/(m³ K)) | Mean speed (km/s) | Mean width (THz) | Particle conductivity (mW/(m K)) |
| --- | --- | --- | --- | --- | --- |
| 1 | 1.28 | 45.7 | 1.421 | 0.0817 | 148.6 |
| 2 | 1.50 | 45.7 | 1.427 | 0.0698 | 209.5 |
| 3 | 1.75 | 45.6 | 1.153 | 0.0643 | 172.4 |
| 4 | 1.92 | 45.6 | 0.975 | 0.0785 | 56.5 |
| 5 | 2.10 | 45.5 | 0.893 | 0.0871 | 37.0 |
| 6 | 2.23 | 45.5 | 0.778 | 0.0849 | 25.4 |
| 7 | 2.41 | 45.4 | 0.774 | 0.0854 | 26.0 |
| 8 | 2.52 | 45.4 | 0.655 | 0.0922 | 15.5 |
| 9 | 2.71 | 45.3 | 0.820 | 0.1171 | 16.9 |
| 10 | 2.87 | 45.2 | 0.831 | 0.1311 | 16.9 |
| 11 | 3.02 | 45.1 | 0.731 | 0.1366 | 12.2 |
| 12 | 3.15 | 45.0 | 0.807 | 0.1486 | 13.1 |
| 13 | 3.37 | 44.9 | 0.844 | 0.1673 | 13.1 |
| 14 | 3.50 | 44.8 | 0.696 | 0.2026 | 7.7 |
| 15 | 3.66 | 44.7 | 0.733 | 0.1984 | 8.1 |
| 16 | 3.87 | 44.5 | 0.760 | 0.2088 | 8.2 |
| 17 | 4.07 | 44.4 | 0.797 | 0.2460 | 8.1 |
| 18 | 4.29 | 44.2 | 0.598 | 0.3327 | 3.7 |
| 19 | 4.42 | 44.1 | 0.651 | 0.3143 | 4.9 |
| 20 | 4.56 | 44.0 | 0.683 | 0.2734 | 4.8 |
| 21 | 4.72 | 43.8 | 0.798 | 0.2728 | 6.7 |
| 22 | 4.94 | 43.7 | 0.565 | 0.2719 | 3.5 |
| 23 | 5.14 | 43.5 | 0.633 | 0.2706 | 4.0 |
| 24 | 5.33 | 43.3 | 0.844 | 0.2732 | 10.2 |
| 25 | 5.58 | 43.0 | 0.609 | 0.3014 | 3.2 |
| 26 | 5.74 | 42.9 | 0.580 | 0.3071 | 3.0 |
| 27 | 5.94 | 42.7 | 0.590 | 0.2911 | 3.2 |
| 28 | 6.21 | 42.4 | 0.446 | 0.3358 | 1.7 |
| 29 | 6.44 | 42.1 | 0.564 | 0.2800 | 3.0 |
| 30 | 6.53 | 42.0 | 0.565 | 0.2533 | 3.2 |
| 31 | 6.70 | 41.8 | 0.566 | 0.2545 | 3.3 |
| 32 | 6.85 | 41.6 | 0.570 | 0.2530 | 3.3 |
| 33 | 7.07 | 41.4 | 0.502 | 0.2443 | 2.7 |
| 34 | 7.19 | 41.2 | 0.514 | 0.2369 | 2.8 |
| 35 | 7.76 | 40.5 | 0.512 | 0.3183 | 2.3 |
| 36 | 7.93 | 40.3 | 0.663 | 0.3889 | 2.7 |
| 37 | 8.61 | 39.3 | 0.428 | 0.9525 | 0.5 |
| 38 | 9.16 | 38.5 | 1.292 | 0.9127 | 4.4 |
| 39 | 10.02 | 37.3 | 0.285 | 0.6360 | 0.3 |
| 40 | 10.23 | 36.9 | 0.892 | 0.6166 | 3.0 |
| 41 | 10.80 | 36.0 | 1.036 | 0.6039 | 4.3 |
| 42 | 10.98 | 35.8 | 1.018 | 0.6379 | 3.9 |

The heat capacity comes to 1.80 MJ/(m³ K), and the last column to 0.884 W/(m K). The mean mode moves at 0.75 km/s and has a width of 0.28 THz, against a mean spacing between branches of 11.67/42 = 0.28 THz. Weighted by the particle conductivity, the median speed is 2.02 km/s, the median lifetime 3.6 ps and the median mean free path 7.1 nm.

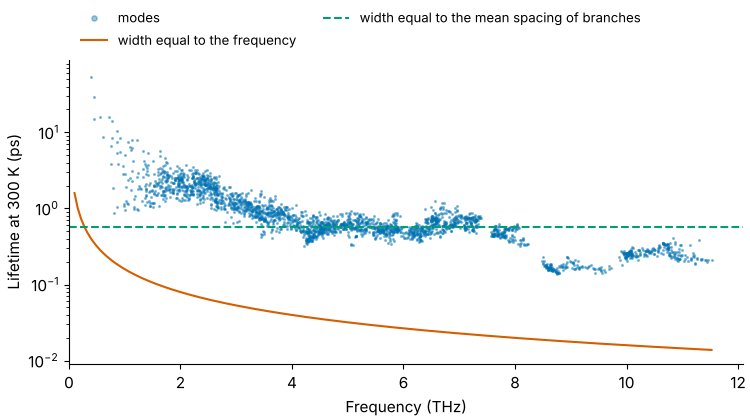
The lifetimes at 300 K of 2,500 modes of S6, picked at random from the mesh's distinct wave vectors. Modes below the dashed line overlap their neighbours, as do some above it where branches crowd. Below the solid line a mode would hardly oscillate, and none of those drawn lies there.

#### The conductivity

Conductivities are in W/(m K). x, y and z are the Cartesian axes in which the conventional cell's unit vectors are a = (1.000, 0.000, 0.000), b = (0.000, 1.000, 0.000), c = (−0.342, 0.000, 0.940).

| T (K) | xx | yy | zz | yz | xz | xy | Mean as particles | Mean between branches | Mean in total | Width ÷ frequency, capped at 100%, mean by heat capacity |
| --- | --- | --- | --- | --- | --- | --- | --- | --- | --- | --- |
| 50 | 4.067 | 10.798 | 7.167 | 0.000 | 1.218 | 0.000 | 7.308 | 0.036 | 7.344 | 0.5% |
| 100 | 1.789 | 4.485 | 2.817 | 0.000 | 0.469 | 0.000 | 2.908 | 0.122 | 3.030 | 1.5% |
| 150 | 1.222 | 2.971 | 1.844 | 0.000 | 0.296 | 0.000 | 1.832 | 0.180 | 2.012 | 2.5% |
| 200 | 0.965 | 2.294 | 1.426 | 0.000 | 0.222 | 0.000 | 1.345 | 0.217 | 1.562 | 3.4% |
| 300 | 0.723 | 1.654 | 1.044 | 0.000 | 0.155 | 0.000 | 0.884 | 0.256 | 1.140 | 5.2% |
| 400 | 0.606 | 1.340 | 0.863 | 0.000 | 0.124 | 0.000 | 0.660 | 0.277 | 0.936 | 7.0% |
| 500 | 0.537 | 1.152 | 0.757 | 0.000 | 0.105 | 0.000 | 0.526 | 0.289 | 0.815 | 8.8% |
| 600 | 0.492 | 1.025 | 0.687 | 0.000 | 0.092 | 0.000 | 0.438 | 0.296 | 0.735 | 10.5% |
| 750 | 0.447 | 0.895 | 0.617 | 0.000 | 0.079 | 0.000 | 0.350 | 0.303 | 0.653 | 13.2% |
| 900 | 0.418 | 0.806 | 0.570 | 0.000 | 0.069 | 0.000 | 0.292 | 0.306 | 0.598 | 15.8% |

At 300 K the principal values are 0.660, 1.11 and 1.65, and the terms between branches give 22% of the mean. From 300 to 600 K the mean goes as T to the power −0.63, where particles with a classical heat capacity would give −1. The value at 50 K hangs on few modes, and is the least sure.

With the heat capacity C, the mean conductivity gives the diffusivity κ/C, which sets how fast a change of temperature spreads, and the effusivity √(κC), which sets how much heat a surface takes up.

| T (K) | κ (W/(m K)) | C (MJ/(m³ K)) | Diffusivity (mm²/s) | Effusivity (W √s/(m² K)) |
| --- | --- | --- | --- | --- |
| 100 | 3.03 | 1.19 | 2.54 | 1900 |
| 300 | 1.14 | 1.80 | 0.633 | 1430 |
| 600 | 0.735 | 1.90 | 0.387 | 1180 |

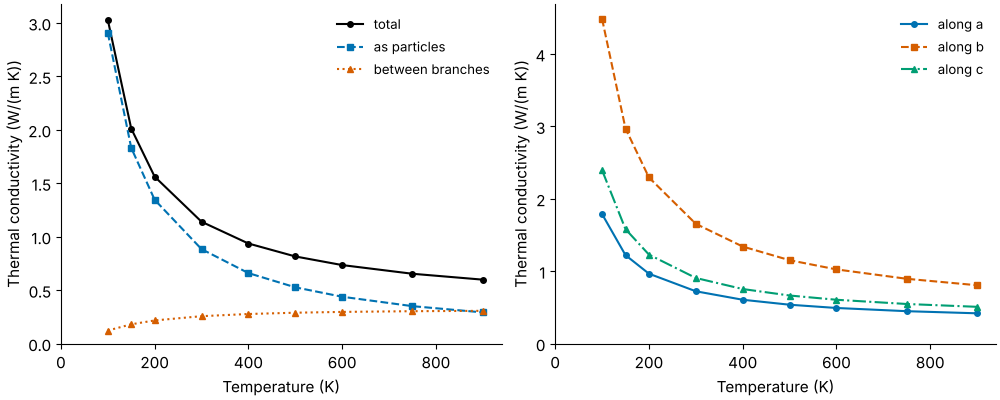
The lattice's thermal conductivity of S6, from the first run (on a mesh, with Lorentzian lines), as the mean over directions with its two parts (left), and in total along the conventional cell's axes (right).

#### Which phonons carry it

| Frequency (THz) | Particle conductivity at 300 K (mW/(m K)) |
| --- | --- |
| 0.00 to 0.58 | 64.0 |
| 0.58 to 1.16 | 279.0 |
| 1.16 to 1.74 | 185.9 |
| 1.74 to 2.33 | 127.2 |
| 2.33 to 2.91 | 63.5 |
| 2.91 to 3.49 | 44.7 |
| 3.49 to 4.07 | 25.1 |
| 4.07 to 4.65 | 19.4 |
| 4.65 to 5.23 | 18.3 |
| 5.23 to 5.81 | 11.6 |
| 5.81 to 6.40 | 6.5 |
| 6.40 to 6.98 | 12.0 |
| 6.98 to 7.56 | 5.0 |
| 7.56 to 8.14 | 4.9 |
| 8.14 to 8.72 | 0.6 |
| 8.72 to 9.30 | 2.6 |
| 9.30 to 9.89 | 1.7 |
| 9.89 to 10.47 | 3.0 |
| 10.47 to 11.05 | 6.0 |
| 11.05 to 11.63 | 2.7 |

| Mean free path up to (nm) | Share of the particle conductivity |
| --- | --- |
| 0.24 | 0.9% |
| 0.48 | 6.3% |
| 0.96 | 13.8% |
| 1.9 | 26.6% |
| 3.9 | 40.6% |
| 7.7 | 52.3% |
| 15 | 65.1% |
| 31 | 77.9% |
| 62 | 89.7% |
| 124 | 94.7% |

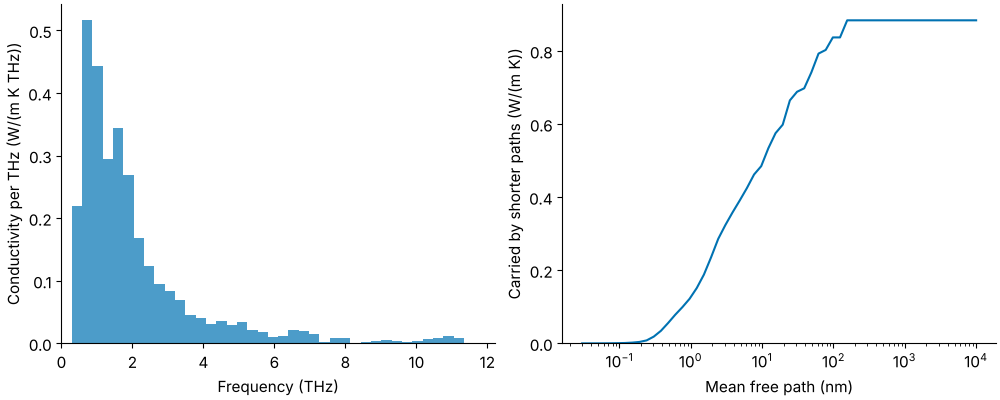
Which phonons of S6 carry the particle part of the conductivity at 300 K, by frequency (left) and accumulated over mean free path (right). Half of it comes from under 1.5 THz, and half from paths shorter than 7.1 nm.

Walls a distance L apart add a rate of about v/L to each mode. This is the mean conductivity with them, taking the terms between branches as unchanged, beside that of an isotopically pure crystal.

| T (K) | Large crystal | L = 10 nm | L = 30 nm | L = 100 nm | L = 1,000 nm | No isotopes |
| --- | --- | --- | --- | --- | --- | --- |
| 100 | 3.03 | 1.06 | 1.55 | 2.10 | 2.82 | 3.04 |
| 300 | 1.14 | 0.749 | 0.892 | 1.02 | 1.12 | 1.14 |
| 600 | 0.735 | 0.590 | 0.652 | 0.699 | 0.730 | 0.735 |

#### Convergence

At 300 K, as means over directions in W/(m K):

| Run | Wave vectors | Range of the constants (Å) | As particles | Between branches | Total |
| --- | --- | --- | --- | --- | --- |
| Main | 567 | 6.29 | 0.884 | 0.256 | 1.140 |
| Coarser mesh | 245 | 6.29 | 0.838 | 0.249 | 1.087 |
| Coarser mesh and shorter range | 245 | 5.17 | 0.913 | 0.247 | 1.160 |

The runs' differences give an error bar on the mean at 300 K. Where the finer mesh gives more, what a mesh misses is taken to go as its spacing.

| Source | Arithmetic | Change (W/(m K)) |
| --- | --- | --- |
| Mesh, carried on to an endless one | (1.140 − 1.087)/(∛(567/245) − 1) | 0.164 |
| Range of the constants | 1.160 − 1.087 | 0.073 |

The root of the sum of their squares is 0.180 W/(m K).

A finite mesh misses the longest sound waves, and relaxation times treat collisions that keep the crystal momentum as if they resisted the flow. Both tend to make the value too low, and leaving out four-phonon scattering and defects makes it too high.

### The polymorph's values

At 300 K the mean is 1.14 ± 0.18 W/(m K). That bar is the mean's alone, and covers the mesh and the range of the third-order constants, but those constants weren't tested against DFT for S6. It doesn't cover the harmonic supercell's size, four-phonon scattering, the shift of frequencies with temperature or defects, which may matter more.

At 300 K S6 conducts 0.723, 1.65 and 0.906 W/(m K) along its conventional axes a, b and c. Half of its particle part comes from mean free paths under 7.1 nm, and grains of 30 nm would bring the mean down to 0.892 W/(m K).

In S6 53% of the rms force at 600 K isn't harmonic, so its values at that temperature and above are rough. No separate long-range electric term is added to the phonons, so the splitting of longitudinal from transverse optical modes is missing at Γ and rough near it. The values are for a perfect crystal, and assume that the phase survives at each temperature.

The mesh misses the longest sound waves, which its part of the bar doesn't cover. In other structures that left the conductivity too low as a rule, most of all when cold.

## Powder patterns and thermal motion of polymorph S6

DFT here is VASP in r²SCAN+rVV10.

The phonons here are calculated in the learned interatomic potential that was used for the structure search.

A powder pattern is how a laboratory would recognise the phase. The lines' places follow from the cell by Bragg's law, λ = 2d sin θ, and their strengths from the structure factor F = Σ f·exp(−2π² g·U·g)·exp(2πi g·r), summed over the atoms. Here g is the reciprocal vector of length 1/d, r an atom's place, U its tensor of mean square displacements, and f its scattering strength. For X-rays f starts at the atomic number and falls with sin θ/λ, and for neutrons it's a fixed length, which doesn't grow with the atomic number. Both come from standard tables for neutral, natural atoms. The wavelength is set to λ = 1.5406 Å (copper Kα₁) throughout.

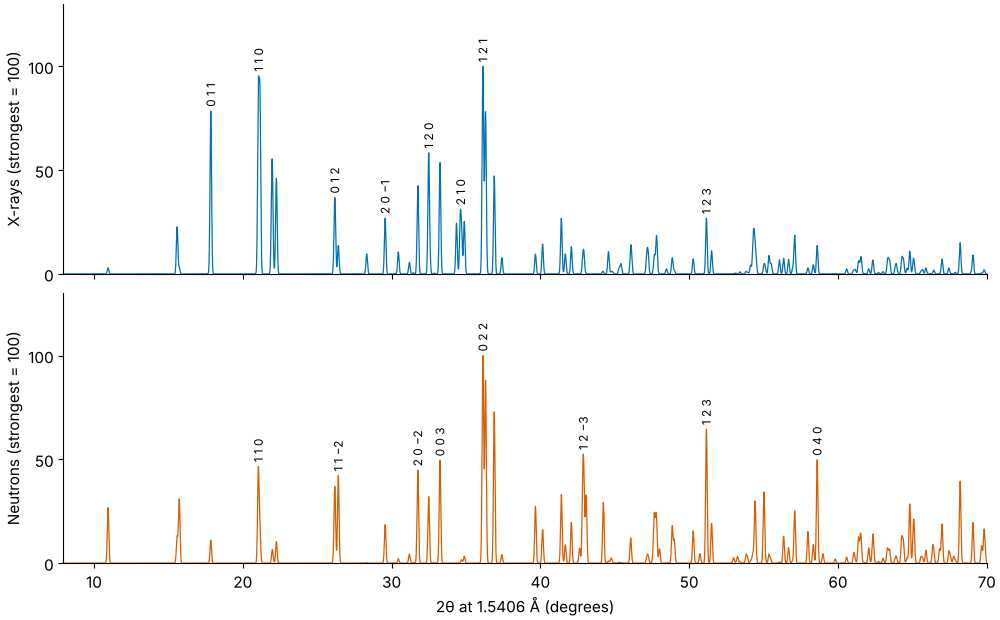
The calculated powder pattern of S6, for X-rays (top) and neutrons (bottom). Lines are given a full width of 0.12°, and some strong peaks are labelled, in the conventional cell of S6, by the reflection that adds the most at their top.

### Polymorph S6

DFT's static cell, in P2_1/m, has a = 5.931, b = 6.254 and c = 8.490 Å, with α = 90.0°, β = 109.6° and γ = 90.0°. The thermal strain comes from the learned potential's phonons in twelve strained cells. To first order it is the elastic compliance times Σ E·γ/V, where E is a mode's energy with its zero-point part, γ its Grüneisen tensor and V the volume. At 300 K that gives 1.81%, 0.68% and 1.11% along a, b and c. The cell then has a = 6.038, b = 6.296 and c = 8.584 Å, with α = 90.0°, β = 109.8° and γ = 90.0°, which is 3.5% larger in volume. The fractional coordinates are left as DFT's.

#### Thermal motion

An atom of mass m has U = Σ E·e·e*/(m·ω²), averaged over the mesh's wave vectors and summed over the branches, where E is a mode's energy with its zero-point part and e the atom's part of its eigenvector. These come from the learned potential's harmonic phonons, on a mesh of 12×12×8. A finite mesh misses a little of the longest waves' motion. At 300 K the distinct sites have the following, in Å², with B = 8π²U for the mean.

| Element and Wyckoff letter | x | y | z | Least U | Middle | Greatest | Mean U | B |
| --- | --- | --- | --- | --- | --- | --- | --- | --- |
| O e | 0.0941 | 0.2500 | 0.1402 | 0.0104 | 0.0115 | 0.0152 | 0.0123 | 0.97 |
| Na e | 0.5085 | 0.2500 | 0.3004 | 0.0171 | 0.0208 | 0.0450 | 0.0276 | 2.18 |
| Na f | 0.2204 | 0.9908 | 0.9922 | 0.0152 | 0.0165 | 0.0248 | 0.0188 | 1.49 |
| Na f | 0.8767 | 0.9915 | 0.6515 | 0.0143 | 0.0217 | 0.0508 | 0.0289 | 2.28 |
| Sb e | 0.6277 | 0.7500 | 0.2999 | 0.0116 | 0.0121 | 0.0164 | 0.0134 | 1.05 |

| T (K) | Mean U of O | Mean U of Na | Mean U of Sb |
| --- | --- | --- | --- |
| 0 | 0.0042 | 0.0055 | 0.0019 |
| 100 | 0.0058 | 0.0096 | 0.0047 |
| 200 | 0.0089 | 0.0169 | 0.0090 |
| 300 | 0.0123 | 0.0246 | 0.0134 |
| 400 | 0.0160 | 0.0325 | 0.0177 |
| 600 | 0.0235 | 0.0484 | 0.0265 |
| 900 | 0.0349 | 0.0723 | 0.0398 |

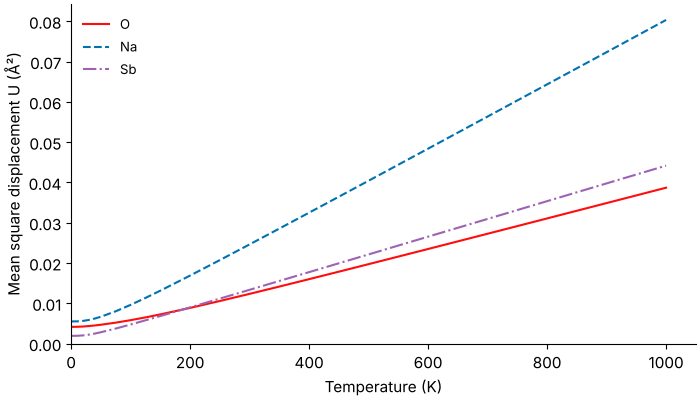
The harmonic mean square displacement along one direction in S6, averaged over directions and over each element's atoms. What remains at 0 K is zero-point motion.

#### The strongest X-ray line, worked through

For 1 1 0, d = 4.2180 Å, so 2θ = 21.05° and sin θ/λ = 0.1185 per Å. Each element's sum is over its atoms in the calculated cell of 14, and holds their phases and thermal factors.

| Element | f (electrons) | Sum, real part | Imaginary part |
| --- | --- | --- | --- |
| O | 6.98 | −1.099 | 0.000 |
| Na | 9.47 | 0.217 | 0.000 |
| Sb | 46.08 | −1.417 | 0.000 |

Adding f times each sum gives |F| = 70.9 electrons. The line's strength is |F|² times the number of equivalent reflections, 4, times the Lorentz and polarisation factor (1 + cos²2θ)/(sin²θ·cos θ) = 57.1. Neutrons have the same form without the factor 1 + cos²2θ.

#### Lines

From 2θ = 3.1° to 70°, 141 distinct reflections reach 1% of the strongest for X-rays or for neutrons. Reflections that overlap are listed apart.

| h k l | d (Å) | 2θ (°) | Equivalents | X-ray F (electrons) | X-ray strength (strongest = 100) | Neutron F (fm) | Neutron strength (strongest = 100) |
| --- | --- | --- | --- | --- | --- | --- | --- |
| 0 0 1 | 8.0766 | 10.95 | 2 | 9.7 | 3.6 | 7.7 | 31.6 |
| 1 0 0 | 5.6814 | 15.58 | 2 | 38.5 | 27.3 | 7.5 | 14.8 |
| 1 0 −1 | 5.6300 | 15.73 | 2 | 14.1 | 3.6 | 11.9 | 36.3 |
| 0 1 1 | 4.9656 | 17.85 | 4 | 58.2 | 94.7 | 5.7 | 13.1 |
| 1 1 0 | 4.2180 | 21.05 | 4 | 70.9 | 100.0 | 13.5 | 53.1 |
| 1 1 −1 | 4.1968 | 21.15 | 4 | 70.4 | 97.4 | 7.7 | 17.3 |
| 1 0 1 | 4.0465 | 21.95 | 2 | 61.7 | 34.7 | 3.0 | 1.2 |
| 0 0 2 | 4.0383 | 21.99 | 2 | 65.5 | 39.0 | 7.2 | 6.9 |
| 1 0 −2 | 3.9911 | 22.26 | 2 | 79.2 | 55.5 | 9.7 | 12.3 |
| 1 1 1 | 3.4041 | 26.16 | 4 | 33.1 | 13.8 | 9.0 | 15.5 |
| 0 1 2 | 3.3992 | 26.20 | 4 | 51.3 | 33.1 | 12.7 | 31.1 |
| 1 1 −2 | 3.3709 | 26.42 | 4 | 36.5 | 16.5 | 16.3 | 49.9 |
| 0 2 0 | 3.1480 | 28.33 | 2 | 46.8 | 11.7 | 1.6 | 0.2 |
| 2 0 −1 | 3.0188 | 29.57 | 2 | 81.6 | 32.4 | 17.0 | 22.0 |
| 0 2 1 | 2.9331 | 30.45 | 4 | 37.4 | 12.8 | 4.2 | 2.5 |
| 1 0 2 | 2.8651 | 31.19 | 2 | 39.5 | 6.7 | 8.7 | 5.2 |
| 2 0 −2 | 2.8150 | 31.76 | 2 | 111.0 | 51.3 | 28.2 | 52.9 |
| 1 2 0 | 2.7536 | 32.49 | 4 | 92.0 | 67.1 | 17.1 | 37.3 |
| 1 2 −1 | 2.7477 | 32.56 | 4 | 32.4 | 8.3 | 3.5 | 1.6 |
| 0 0 3 | 2.6922 | 33.25 | 2 | 130.9 | 64.7 | 31.0 | 58.6 |
| 1 1 2 | 2.6078 | 34.36 | 4 | 64.7 | 29.4 | 0.2 | 0.0 |
| 2 1 0 | 2.5894 | 34.61 | 4 | 66.5 | 30.6 | 0.8 | 0.1 |
| 1 1 −3 | 2.5829 | 34.70 | 4 | 57.6 | 22.9 | 4.1 | 1.9 |
| 2 1 −2 | 2.5698 | 34.88 | 4 | 66.8 | 30.4 | 6.0 | 4.0 |
| 1 2 1 | 2.4847 | 36.12 | 4 | 100.1 | 63.1 | 23.1 | 55.8 |
| 0 2 2 | 2.4828 | 36.15 | 4 | 98.8 | 61.5 | 25.3 | 66.7 |
| 0 1 3 | 2.4754 | 36.26 | 4 | 43.5 | 11.8 | 8.2 | 7.0 |
| 1 2 −2 | 2.4717 | 36.32 | 4 | 118.3 | 87.1 | 31.0 | 100.0 |
| 2 0 1 | 2.4342 | 36.90 | 2 | 137.6 | 56.9 | 41.4 | 86.3 |
| 2 0 −3 | 2.4020 | 37.41 | 2 | 56.7 | 9.4 | 10.0 | 4.9 |
| 2 1 1 | 2.2704 | 39.67 | 4 | 47.5 | 11.5 | 19.1 | 32.3 |
| 2 1 −3 | 2.2442 | 40.15 | 4 | 59.0 | 17.3 | 14.8 | 19.0 |
| 2 2 −1 | 2.1789 | 41.41 | 4 | 83.3 | 32.3 | 21.9 | 39.1 |
| 1 0 3 | 2.1656 | 41.67 | 2 | 71.3 | 11.7 | 16.0 | 10.4 |
| 1 0 −4 | 2.1456 | 42.08 | 2 | 84.0 | 15.9 | 24.1 | 23.2 |
| 1 2 2 | 2.1189 | 42.63 | 4 | 5.5 | 0.1 | 10.5 | 8.6 |
| 2 2 0 | 2.1090 | 42.85 | 4 | 41.6 | 7.5 | 22.6 | 39.5 |
| 1 2 −3 | 2.1055 | 42.92 | 4 | 50.4 | 10.9 | 23.2 | 41.5 |
| 2 2 −2 | 2.0984 | 43.07 | 4 | 8.2 | 0.3 | 22.4 | 38.4 |
| 1 1 3 | 2.0478 | 44.19 | 4 | 18.6 | 1.4 | 4.1 | 1.2 |
| 0 2 3 | 2.0460 | 44.23 | 4 | 7.2 | 0.2 | 21.5 | 33.8 |
| 0 3 1 | 2.0312 | 44.57 | 4 | 51.9 | 10.6 | 3.2 | 0.7 |
| 1 1 −4 | 2.0309 | 44.58 | 4 | 24.3 | 2.3 | 2.6 | 0.5 |
| 2 0 2 | 2.0233 | 44.76 | 2 | 25.2 | 1.2 | 9.1 | 2.9 |
| 0 0 4 | 2.0192 | 44.85 | 2 | 22.8 | 1.0 | 2.7 | 0.3 |
| 3 0 −1 | 2.0005 | 45.29 | 2 | 42.6 | 3.5 | 4.0 | 0.6 |
| 2 0 −4 | 1.9956 | 45.41 | 2 | 53.3 | 5.4 | 1.0 | 0.0 |
| 1 3 0 | 1.9687 | 46.07 | 4 | 58.0 | 12.3 | 14.5 | 14.2 |
| 1 3 −1 | 1.9665 | 46.12 | 4 | 43.4 | 6.9 | 1.8 | 0.2 |
| 2 1 2 | 1.9262 | 47.14 | 4 | 46.8 | 7.6 | 5.3 | 1.8 |
| 2 2 1 | 1.9256 | 47.16 | 4 | 30.2 | 3.2 | 4.5 | 1.3 |
| 0 1 4 | 1.9227 | 47.24 | 4 | 57.6 | 11.5 | 8.0 | 4.1 |
| 2 2 −3 | 1.9096 | 47.58 | 4 | 13.8 | 0.6 | 8.5 | 4.6 |
| 3 1 −1 | 1.9066 | 47.66 | 4 | 54.6 | 10.1 | 20.1 | 25.8 |
| 2 1 −4 | 1.9023 | 47.77 | 4 | 42.9 | 6.2 | 17.7 | 19.9 |
| 3 1 −2 | 1.9007 | 47.82 | 4 | 72.1 | 17.5 | 12.3 | 9.7 |
| 3 0 0 | 1.8938 | 48.00 | 2 | 5.5 | 0.1 | 16.1 | 8.2 |
| 3 0 −3 | 1.8767 | 48.47 | 2 | 43.1 | 3.0 | 2.3 | 0.2 |
| 1 3 1 | 1.8630 | 48.85 | 4 | 30.0 | 2.9 | 11.0 | 7.4 |
| 0 3 2 | 1.8622 | 48.87 | 4 | 45.6 | 6.7 | 15.1 | 14.1 |
| 1 3 −2 | 1.8575 | 49.00 | 4 | 25.5 | 2.1 | 14.6 | 13.1 |
| 3 1 0 | 1.8135 | 50.27 | 4 | 54.0 | 8.8 | 17.7 | 18.4 |
| 3 1 −3 | 1.7985 | 50.72 | 4 | 4.5 | 0.1 | 9.7 | 5.5 |
| 1 2 3 | 1.7842 | 51.16 | 4 | 105.8 | 32.3 | 36.6 | 76.3 |
| 1 2 −4 | 1.7730 | 51.50 | 4 | 68.7 | 13.4 | 20.1 | 22.6 |
| 1 0 4 | 1.7270 | 52.98 | 2 | 8.3 | 0.1 | 10.7 | 3.1 |
| 3 0 1 | 1.7189 | 53.25 | 2 | 7.1 | 0.1 | 11.9 | 3.8 |
| 1 0 −5 | 1.7139 | 53.42 | 2 | 30.6 | 1.2 | 5.8 | 0.9 |
| 2 2 2 | 1.7020 | 53.82 | 4 | 23.9 | 1.5 | 8.9 | 4.1 |
| 0 2 4 | 1.6996 | 53.90 | 4 | 11.9 | 0.4 | 7.5 | 3.0 |
| 1 3 2 | 1.6931 | 54.13 | 4 | 44.4 | 5.0 | 5.4 | 1.5 |
| 2 0 3 | 1.6892 | 54.26 | 2 | 14.0 | 0.2 | 11.3 | 3.3 |
| 3 2 −1 | 1.6884 | 54.29 | 4 | 58.7 | 8.7 | 6.0 | 1.9 |
| 2 3 0 | 1.6880 | 54.30 | 4 | 59.2 | 8.8 | 0.8 | 0.0 |
| 1 3 −3 | 1.6862 | 54.36 | 4 | 54.7 | 7.5 | 1.1 | 0.1 |
| 2 2 −4 | 1.6855 | 54.39 | 4 | 69.5 | 12.1 | 9.5 | 4.7 |
| 3 2 −2 | 1.6843 | 54.43 | 4 | 24.9 | 1.6 | 24.6 | 31.0 |
| 2 3 −2 | 1.6825 | 54.49 | 4 | 55.9 | 7.8 | 5.9 | 1.8 |
| 2 0 −5 | 1.6677 | 55.02 | 2 | 61.3 | 4.6 | 39.8 | 40.0 |
| 1 1 4 | 1.6654 | 55.10 | 4 | 38.6 | 3.6 | 6.5 | 2.1 |
| 3 1 1 | 1.6583 | 55.36 | 4 | 65.8 | 10.4 | 9.9 | 4.9 |
| 0 3 3 | 1.6552 | 55.47 | 4 | 33.5 | 2.7 | 6.7 | 2.3 |
| 1 1 −5 | 1.6537 | 55.52 | 4 | 41.0 | 4.0 | 0.4 | 0.0 |
| 3 1 −4 | 1.6391 | 56.06 | 4 | 59.1 | 8.2 | 3.6 | 0.6 |
| 2 1 3 | 1.6315 | 56.35 | 4 | 62.7 | 9.1 | 17.7 | 15.3 |
| 3 2 0 | 1.6228 | 56.68 | 4 | 60.9 | 8.5 | 13.6 | 8.9 |
| 0 0 5 | 1.6153 | 56.96 | 2 | 54.7 | 3.4 | 7.4 | 1.3 |
| 2 1 −5 | 1.6121 | 57.09 | 4 | 62.4 | 8.8 | 10.5 | 5.3 |
| 3 2 −3 | 1.6120 | 57.09 | 4 | 77.8 | 13.6 | 22.7 | 24.5 |
| 2 3 1 | 1.5895 | 57.98 | 4 | 40.4 | 3.5 | 19.6 | 18.0 |
| 2 3 −3 | 1.5804 | 58.34 | 4 | 50.1 | 5.4 | 15.1 | 10.6 |
| 0 4 0 | 1.5740 | 58.60 | 2 | 124.6 | 16.5 | 50.7 | 58.9 |
| 0 1 5 | 1.5647 | 58.99 | 4 | 8.3 | 0.1 | 10.9 | 5.4 |
| 0 4 1 | 1.5450 | 59.81 | 4 | 8.4 | 0.1 | 7.2 | 2.3 |
| 3 0 2 | 1.5273 | 60.58 | 2 | 54.5 | 2.9 | 12.5 | 3.4 |
| 1 4 0 | 1.5169 | 61.04 | 4 | 29.7 | 1.7 | 5.9 | 1.5 |
| 1 4 −1 | 1.5159 | 61.08 | 4 | 13.3 | 0.3 | 10.5 | 4.8 |
| 1 2 4 | 1.5141 | 61.16 | 4 | 35.4 | 2.4 | 4.7 | 1.0 |
| 4 0 −2 | 1.5094 | 61.37 | 2 | 69.1 | 4.6 | 24.3 | 12.6 |
| 3 2 1 | 1.5087 | 61.40 | 4 | 40.2 | 3.1 | 6.9 | 2.0 |
| 3 0 −5 | 1.5064 | 61.51 | 2 | 60.8 | 3.5 | 22.5 | 10.8 |
| 1 2 −5 | 1.5053 | 61.56 | 4 | 62.6 | 7.4 | 13.4 | 7.7 |
| 3 2 −4 | 1.4942 | 62.06 | 4 | 40.2 | 3.0 | 14.4 | 8.7 |
| 2 2 3 | 1.4885 | 62.33 | 4 | 62.0 | 7.1 | 16.4 | 11.2 |
| 4 0 −1 | 1.4875 | 62.38 | 2 | 41.5 | 1.6 | 18.5 | 7.1 |
| 2 2 −5 | 1.4737 | 63.03 | 4 | 27.4 | 1.4 | 8.3 | 2.8 |
| 4 1 −2 | 1.4678 | 63.31 | 4 | 38.0 | 2.6 | 13.0 | 6.9 |
| 1 4 1 | 1.4670 | 63.35 | 4 | 44.3 | 3.5 | 4.0 | 0.7 |
| 0 4 2 | 1.4666 | 63.37 | 4 | 44.2 | 3.5 | 6.8 | 1.9 |
| 3 1 −5 | 1.4651 | 63.44 | 4 | 39.3 | 2.8 | 10.1 | 4.1 |
| 1 4 −2 | 1.4643 | 63.48 | 4 | 54.1 | 5.2 | 9.7 | 3.8 |
| 2 3 2 | 1.4566 | 63.85 | 4 | 44.3 | 3.4 | 7.6 | 2.3 |
| 0 3 4 | 1.4551 | 63.93 | 4 | 50.7 | 4.5 | 8.6 | 3.0 |
| 3 3 −1 | 1.4480 | 64.28 | 4 | 42.8 | 3.2 | 18.0 | 12.9 |
| 4 1 −1 | 1.4476 | 64.30 | 4 | 59.1 | 6.0 | 4.6 | 0.9 |
| 2 3 −4 | 1.4462 | 64.37 | 4 | 27.7 | 1.3 | 12.6 | 6.3 |
| 3 3 −2 | 1.4455 | 64.40 | 4 | 63.1 | 6.8 | 13.0 | 6.8 |
| 4 1 −3 | 1.4408 | 64.64 | 4 | 43.9 | 3.3 | 8.6 | 2.9 |
| 0 2 5 | 1.4372 | 64.82 | 4 | 88.2 | 13.2 | 29.2 | 33.7 |
| 2 0 4 | 1.4325 | 65.06 | 2 | 84.5 | 6.0 | 26.1 | 13.3 |
| 1 0 5 | 1.4314 | 65.11 | 2 | 74.1 | 4.6 | 28.3 | 15.7 |
| 1 0 −6 | 1.4224 | 65.58 | 2 | 42.3 | 1.5 | 13.4 | 3.5 |
| 4 0 0 | 1.4204 | 65.68 | 2 | 53.1 | 2.3 | 11.9 | 2.8 |
| 2 0 −6 | 1.4161 | 65.91 | 2 | 65.6 | 3.5 | 19.6 | 7.4 |
| 4 0 −4 | 1.4075 | 66.36 | 2 | 16.3 | 0.2 | 21.2 | 8.6 |
| 3 3 0 | 1.4060 | 66.44 | 4 | 36.5 | 2.1 | 11.8 | 5.3 |
| 3 3 −3 | 1.3989 | 66.82 | 4 | 11.6 | 0.2 | 14.5 | 8.0 |
| 2 1 4 | 1.3968 | 66.93 | 4 | 13.8 | 0.3 | 8.0 | 2.4 |
| 1 1 5 | 1.3958 | 66.99 | 4 | 48.4 | 3.7 | 17.7 | 11.8 |
| 2 4 −1 | 1.3957 | 67.00 | 4 | 55.0 | 4.8 | 15.6 | 9.2 |
| 1 1 −6 | 1.3874 | 67.45 | 4 | 46.5 | 3.4 | 13.1 | 6.5 |
| 4 1 0 | 1.3855 | 67.55 | 4 | 11.6 | 0.2 | 9.9 | 3.7 |
| 2 1 −6 | 1.3816 | 67.77 | 4 | 3.1 | 0.0 | 10.1 | 3.8 |
| 1 4 2 | 1.3795 | 67.89 | 4 | 24.5 | 0.9 | 6.6 | 1.6 |
| 3 2 2 | 1.3741 | 68.19 | 4 | 58.8 | 5.3 | 17.3 | 11.0 |
| 2 4 −2 | 1.3738 | 68.21 | 4 | 69.4 | 7.3 | 22.8 | 19.2 |
| 4 1 −4 | 1.3736 | 68.22 | 4 | 62.7 | 6.0 | 21.9 | 17.7 |
| 0 4 3 | 1.3588 | 69.07 | 4 | 83.6 | 10.4 | 25.3 | 23.1 |
| 3 0 3 | 1.3488 | 69.65 | 2 | 26.4 | 0.5 | 23.4 | 9.8 |
| 0 0 6 | 1.3461 | 69.81 | 2 | 56.6 | 2.3 | 31.1 | 17.2 |
| 4 2 −1 | 1.3449 | 69.89 | 4 | 11.3 | 0.2 | 12.4 | 5.5 |

### Limits

As a test, six supercells were drawn from the harmonic phonons' own distribution of displacements, with zero-point motion. This is the rms force that the harmonic constants miss in them, as a share of the whole, at the first of 100, 300 and 600 K where it passes 40%. A large share need not shift an element's mean frequency much.

| T (K) | All atoms of S6 | O | Na | Sb |
| --- | --- | --- | --- | --- |
| 600 | 53% | 58% | 51% | 49% |

Texture, absorption, anomalous scattering and diffuse scattering are left out. In S6 53% of the rms force at 600 K isn't harmonic, so its values at that temperature and above are rough. No separate long-range electric term is added to the phonons, so the splitting of longitudinal from transverse optical modes is missing at Γ and rough near it.
